# Simulated properties of Sc2Ti3Si3H30, polymorph S28

The nominal charges in Sc2Ti3Si3H30 are Sc +3, Ti +4, Si +4 and H -1. A structure search gave the polymorphs and their orderings their names. “The learned potential” is the interatomic potential of that search. These logs supplement a report on the compound, whose other calculations supply the inputs that aren't derived here.

S28, an ordered state, as relaxed in r²SCAN+rVV10 with no U, in fractional coordinates:
P1; a 3.343, b 4.858, c 26.591, α 85.2, β 88.5, γ 90.0
Sc 0.319 0.449 0.845
Sc 0.376 0.100 0.565
Ti 0.827 0.956 0.807
Ti 0.349 0.737 0.699
Ti 0.868 0.577 0.606
Si 0.358 0.269 0.657
Si 0.836 0.507 0.764
Si 0.340 0.194 0.743
H 0.851 0.698 0.434
H 0.258 0.163 0.373
H 0.193 0.210 0.252
H 0.192 0.254 0.136
H 0.813 0.899 0.948
H 0.305 0.891 0.066
H 0.129 0.269 0.384
H 0.772 0.723 0.201
H 0.376 0.562 0.566
H 0.510 0.173 0.484
H 0.856 0.749 0.668
H 0.189 0.430 0.929
H 0.878 0.320 0.556
H 0.822 0.879 0.977
H 0.321 0.892 0.837
H 0.278 0.173 0.484
H 0.611 0.677 0.329
H 0.658 0.835 0.187
H 0.169 0.782 0.078
H 0.811 0.303 0.029
H 0.319 0.357 0.148
H 0.739 0.792 0.317
H 0.106 0.302 0.270
H 0.409 0.394 0.930
H 0.867 0.669 0.462
H 0.878 0.878 0.557
H 0.817 0.673 0.865
H 0.364 0.793 0.624
H 0.660 0.404 0.037
H 0.814 0.192 0.862
Sc has 7 or 8 H at 1.99–2.28 Å; Ti has 3 to 7 H at 1.86–2.06 Å; H–H contacts of 0.74–0.77 Å; Ti–Si contacts of 2.55–2.56 Å.
By those neighbours, the Sc polyhedra share edges with one another and form chains; the Ti polyhedra share corners and edges with one another and form chains; no two Si share an anion. All the bonds between cations and anions together form isolated groups and sheets.

A calculation below may use another cell or other axes, or relax the structure again.

## Fermi surface and conduction of Sc2Ti3Si3H30 (S28)

The bands are VASP's, in r²SCAN, with a Hubbard U where the polymorph has one.

The values are those of state S28, which stands for the polymorph.

The cell, in Å, is the one relaxed in r²SCAN+rVV10, with 38 atoms. Tensors are in its Cartesian frame.

```
    3.3435     0.0001     0.0014
    0.0029     4.8577     0.0003
    0.6846     2.2353    26.4876
```

The density was found in r²SCAN without spin polarisation or U, in VASP, with plane waves to 500 eV on a 9×7×2 mesh. The levels were then calculated on a 20×14×4 mesh, at 564 distinct points, and BoltzTraP2's Fourier series carried them to a 147×99×21 one. All that took 2372 s on 16 CPUs (AMD EPYC). These are the levels of the 7 bands that come nearest to the Fermi level, in eV from VASP's value of it, at the 120 points where one is nearest.

| k | Band 48 | Band 49 | Band 50 | Band 51 | Band 52 | Band 53 | Band 54 |
| --- | --- | --- | --- | --- | --- | --- | --- |
| (0, 0.071, 0) | −0.263 | −0.001 | 0.153 | 0.294 | 0.559 | 0.793 | 0.798 |
| (0, 0.071, 0.25) | −0.263 | −0.001 | 0.153 | 0.294 | 0.559 | 0.793 | 0.798 |
| (0, −0.071, 0.25) | −0.263 | −0.001 | 0.153 | 0.294 | 0.559 | 0.793 | 0.798 |
| (0, 0.071, 0.5) | −0.263 | −0.001 | 0.153 | 0.294 | 0.559 | 0.793 | 0.798 |
| (0, 0.5, 0) | −0.316 | −0.004 | 0.053 | 0.236 | 0.460 | 0.781 | 0.832 |
| (0, 0.5, 0.25) | −0.316 | −0.004 | 0.053 | 0.236 | 0.460 | 0.781 | 0.832 |
| (0, 0.5, 0.5) | −0.316 | −0.004 | 0.053 | 0.236 | 0.460 | 0.781 | 0.832 |
| (0.15, 0.357, 0) | −1.001 | −0.759 | −0.006 | 0.352 | 0.419 | 0.677 | 0.819 |
| (−0.15, 0.357, 0) | −1.002 | −0.758 | 0.006 | 0.357 | 0.427 | 0.685 | 0.819 |
| (0.15, 0.357, 0.25) | −1.001 | −0.759 | −0.006 | 0.352 | 0.419 | 0.677 | 0.819 |
| (−0.15, 0.357, 0.25) | −1.002 | −0.758 | 0.006 | 0.357 | 0.427 | 0.685 | 0.819 |
| (0.15, −0.357, 0.25) | −1.002 | −0.758 | 0.006 | 0.357 | 0.427 | 0.685 | 0.819 |
| (−0.15, −0.357, 0.25) | −1.001 | −0.759 | −0.006 | 0.352 | 0.419 | 0.677 | 0.819 |
| (0.15, 0.357, 0.5) | −1.001 | −0.759 | −0.006 | 0.352 | 0.419 | 0.677 | 0.819 |
| (−0.15, 0.357, 0.5) | −1.002 | −0.758 | 0.006 | 0.357 | 0.427 | 0.685 | 0.819 |
| (0.2, 0, 0) | −0.954 | −0.817 | 0.008 | 0.209 | 0.594 | 0.978 | 1.040 |
| (0.2, 0, 0.25) | −0.954 | −0.817 | 0.008 | 0.209 | 0.594 | 0.978 | 1.040 |
| (−0.2, 0, 0.25) | −0.954 | −0.817 | 0.008 | 0.209 | 0.594 | 0.978 | 1.040 |
| (0.2, 0, 0.5) | −0.954 | −0.817 | 0.008 | 0.209 | 0.594 | 0.978 | 1.040 |
| (0.2, 0.071, 0) | −0.999 | −0.816 | 0.013 | 0.218 | 0.585 | 0.891 | 1.037 |
| (0.3, 0.357, 0) | −1.406 | −1.196 | −0.489 | 0.013 | 0.292 | 0.466 | 0.841 |
| (0, 0.429, 0) | −0.323 | 0.013 | 0.091 | 0.263 | 0.463 | 0.772 | 0.781 |
| (0.2, 0.071, 0.25) | −0.999 | −0.816 | 0.013 | 0.218 | 0.585 | 0.891 | 1.037 |
| (0.3, 0.357, 0.25) | −1.406 | −1.196 | −0.489 | 0.013 | 0.292 | 0.466 | 0.841 |
| (0, 0.429, 0.25) | −0.323 | 0.013 | 0.091 | 0.263 | 0.463 | 0.772 | 0.781 |
| (0, −0.429, 0.25) | −0.323 | 0.013 | 0.091 | 0.263 | 0.463 | 0.772 | 0.781 |
| (−0.3, −0.357, 0.25) | −1.406 | −1.196 | −0.488 | 0.013 | 0.292 | 0.466 | 0.841 |
| (−0.2, −0.071, 0.25) | −0.999 | −0.816 | 0.013 | 0.218 | 0.585 | 0.891 | 1.037 |
| (0.2, 0.071, 0.5) | −0.999 | −0.816 | 0.013 | 0.218 | 0.585 | 0.891 | 1.037 |
| (0.3, 0.357, 0.5) | −1.406 | −1.196 | −0.489 | 0.013 | 0.292 | 0.466 | 0.841 |
| (0, 0.429, 0.5) | −0.323 | 0.013 | 0.091 | 0.263 | 0.463 | 0.772 | 0.781 |
| (−0.2, 0.071, 0) | −0.997 | −0.815 | 0.014 | 0.219 | 0.590 | 0.927 | 1.033 |
| (−0.3, 0.357, 0) | −1.409 | −1.191 | −0.486 | 0.014 | 0.328 | 0.466 | 0.851 |
| (−0.2, 0.071, 0.25) | −0.997 | −0.815 | 0.014 | 0.219 | 0.590 | 0.927 | 1.033 |
| (−0.3, 0.357, 0.25) | −1.409 | −1.191 | −0.486 | 0.014 | 0.328 | 0.466 | 0.851 |
| (0.3, −0.357, 0.25) | −1.409 | −1.191 | −0.486 | 0.014 | 0.328 | 0.466 | 0.851 |
| (0.2, −0.071, 0.25) | −0.997 | −0.815 | 0.014 | 0.219 | 0.590 | 0.927 | 1.033 |
| (−0.2, 0.071, 0.5) | −0.997 | −0.815 | 0.014 | 0.219 | 0.590 | 0.927 | 1.033 |
| (−0.3, 0.357, 0.5) | −1.409 | −1.191 | −0.486 | 0.014 | 0.328 | 0.466 | 0.851 |
| (0, 0, 0) | −0.250 | −0.017 | 0.186 | 0.269 | 0.637 | 0.688 | 0.817 |
| (0, 0, 0.25) | −0.250 | −0.017 | 0.186 | 0.269 | 0.637 | 0.688 | 0.817 |
| (0, 0, 0.5) | −0.250 | −0.017 | 0.186 | 0.269 | 0.637 | 0.688 | 0.817 |
| (0.35, 0.214, 0) | −1.665 | −1.474 | −0.666 | −0.021 | 0.579 | 0.812 | 1.018 |
| (0.1, 0.5, 0) | −0.705 | −0.564 | 0.021 | 0.322 | 0.573 | 0.654 | 0.741 |
| (0.35, 0.214, 0.25) | −1.665 | −1.474 | −0.666 | −0.021 | 0.579 | 0.812 | 1.018 |
| (0.1, 0.5, 0.25) | −0.705 | −0.564 | 0.021 | 0.322 | 0.573 | 0.654 | 0.741 |
| (−0.1, 0.5, 0.25) | −0.705 | −0.564 | 0.021 | 0.322 | 0.573 | 0.654 | 0.741 |
| (−0.35, −0.214, 0.25) | −1.665 | −1.474 | −0.666 | −0.021 | 0.579 | 0.812 | 1.018 |
| (0.35, 0.214, 0.5) | −1.665 | −1.474 | −0.666 | −0.021 | 0.579 | 0.812 | 1.018 |
| (0.1, 0.5, 0.5) | −0.705 | −0.564 | 0.021 | 0.322 | 0.573 | 0.654 | 0.741 |
| (−0.35, 0.214, 0) | −1.664 | −1.471 | −0.667 | −0.022 | 0.640 | 0.815 | 1.011 |
| (−0.35, 0.214, 0.25) | −1.664 | −1.471 | −0.667 | −0.022 | 0.640 | 0.815 | 1.011 |
| (0.35, −0.214, 0.25) | −1.664 | −1.471 | −0.667 | −0.022 | 0.640 | 0.815 | 1.011 |
| (−0.35, 0.214, 0.5) | −1.664 | −1.471 | −0.667 | −0.022 | 0.640 | 0.815 | 1.011 |
| (0.35, 0.286, 0) | −1.585 | −1.340 | −0.599 | −0.025 | 0.398 | 0.619 | 0.841 |
| (0.35, 0.286, 0.25) | −1.585 | −1.340 | −0.599 | −0.025 | 0.398 | 0.619 | 0.841 |
| (−0.35, −0.286, 0.25) | −1.585 | −1.340 | −0.599 | −0.025 | 0.398 | 0.619 | 0.841 |
| (0.35, 0.286, 0.5) | −1.585 | −1.340 | −0.599 | −0.025 | 0.398 | 0.619 | 0.841 |
| (0.3, 0.143, 0) | −1.593 | −1.358 | −0.487 | 0.026 | 0.700 | 0.944 | 1.091 |
| (−0.3, 0.143, 0) | −1.590 | −1.356 | −0.487 | 0.026 | 0.745 | 0.951 | 1.099 |
| (0.3, 0.143, 0.25) | −1.593 | −1.358 | −0.487 | 0.026 | 0.700 | 0.944 | 1.091 |
| (−0.3, 0.143, 0.25) | −1.590 | −1.356 | −0.487 | 0.026 | 0.745 | 0.951 | 1.099 |
| (0.3, −0.143, 0.25) | −1.590 | −1.356 | −0.487 | 0.026 | 0.745 | 0.951 | 1.099 |
| (−0.3, −0.143, 0.25) | −1.593 | −1.358 | −0.487 | 0.026 | 0.700 | 0.944 | 1.091 |
| (0.3, 0.143, 0.5) | −1.593 | −1.358 | −0.487 | 0.026 | 0.700 | 0.944 | 1.091 |
| (−0.3, 0.143, 0.5) | −1.590 | −1.356 | −0.487 | 0.026 | 0.745 | 0.951 | 1.099 |
| (−0.35, 0.286, 0) | −1.584 | −1.336 | −0.599 | −0.027 | 0.455 | 0.620 | 0.839 |
| (0.35, 0.5, 0) | −1.433 | −0.915 | −0.794 | 0.027 | 0.074 | 0.190 | 0.574 |
| (−0.35, 0.286, 0.25) | −1.584 | −1.336 | −0.599 | −0.027 | 0.455 | 0.620 | 0.839 |
| (0.35, 0.5, 0.25) | −1.433 | −0.915 | −0.794 | 0.027 | 0.074 | 0.190 | 0.574 |
| (−0.35, 0.5, 0.25) | −1.433 | −0.915 | −0.794 | 0.027 | 0.074 | 0.190 | 0.574 |
| (0.35, −0.286, 0.25) | −1.584 | −1.336 | −0.599 | −0.027 | 0.455 | 0.620 | 0.839 |
| (−0.35, 0.286, 0.5) | −1.584 | −1.336 | −0.599 | −0.027 | 0.455 | 0.620 | 0.839 |
| (0.35, 0.5, 0.5) | −1.433 | −0.915 | −0.794 | 0.027 | 0.074 | 0.190 | 0.574 |
| (0.2, 0.143, 0) | −1.094 | −0.832 | 0.030 | 0.224 | 0.548 | 0.816 | 0.963 |
| (0.2, 0.143, 0.25) | −1.094 | −0.832 | 0.030 | 0.224 | 0.548 | 0.816 | 0.963 |
| (−0.2, −0.143, 0.25) | −1.094 | −0.832 | 0.030 | 0.224 | 0.548 | 0.816 | 0.963 |
| (0.2, 0.143, 0.5) | −1.094 | −0.832 | 0.030 | 0.224 | 0.548 | 0.816 | 0.963 |
| (−0.2, 0.143, 0) | −1.091 | −0.831 | 0.032 | 0.228 | 0.560 | 0.849 | 0.966 |
| (−0.2, 0.143, 0.25) | −1.091 | −0.831 | 0.032 | 0.228 | 0.560 | 0.849 | 0.966 |
| (0.2, −0.143, 0.25) | −1.091 | −0.831 | 0.032 | 0.228 | 0.560 | 0.849 | 0.966 |
| (−0.2, 0.143, 0.5) | −1.091 | −0.831 | 0.032 | 0.228 | 0.560 | 0.849 | 0.966 |
| (0, 0.143, 0) | −0.292 | 0.034 | 0.087 | 0.360 | 0.505 | 0.742 | 0.897 |
| (0.2, 0.214, 0) | −1.187 | −0.878 | 0.034 | 0.213 | 0.489 | 0.754 | 0.895 |
| (−0.2, 0.286, 0) | −1.232 | −0.944 | −0.034 | 0.231 | 0.449 | 0.711 | 0.848 |
| (0, 0.143, 0.25) | −0.291 | 0.034 | 0.087 | 0.360 | 0.505 | 0.742 | 0.897 |
| (0.2, 0.214, 0.25) | −1.187 | −0.878 | 0.034 | 0.213 | 0.489 | 0.754 | 0.895 |
| (−0.2, 0.286, 0.25) | −1.232 | −0.944 | −0.034 | 0.231 | 0.449 | 0.711 | 0.848 |
| (0.2, −0.286, 0.25) | −1.232 | −0.944 | −0.034 | 0.231 | 0.449 | 0.712 | 0.848 |
| (−0.2, −0.214, 0.25) | −1.187 | −0.878 | 0.034 | 0.213 | 0.488 | 0.754 | 0.895 |
| (0, −0.143, 0.25) | −0.291 | 0.034 | 0.087 | 0.360 | 0.505 | 0.742 | 0.897 |
| (0, 0.143, 0.5) | −0.292 | 0.034 | 0.087 | 0.360 | 0.505 | 0.742 | 0.897 |
| (0.2, 0.214, 0.5) | −1.187 | −0.878 | 0.034 | 0.213 | 0.488 | 0.754 | 0.895 |
| (−0.2, 0.286, 0.5) | −1.232 | −0.944 | −0.034 | 0.231 | 0.449 | 0.711 | 0.848 |
| (−0.2, 0.214, 0) | −1.185 | −0.876 | 0.037 | 0.219 | 0.508 | 0.779 | 0.899 |
| (−0.2, 0.214, 0.25) | −1.185 | −0.876 | 0.037 | 0.219 | 0.508 | 0.779 | 0.899 |
| (0.2, −0.214, 0.25) | −1.185 | −0.876 | 0.037 | 0.219 | 0.508 | 0.779 | 0.899 |
| (−0.2, 0.214, 0.5) | −1.185 | −0.876 | 0.037 | 0.219 | 0.508 | 0.779 | 0.899 |
| (0.45, 0.429, 0) | −1.786 | −0.937 | −0.582 | −0.233 | 0.038 | 0.298 | 0.477 |
| (0.45, 0.429, 0.25) | −1.786 | −0.937 | −0.582 | −0.233 | 0.038 | 0.298 | 0.477 |
| (−0.45, −0.429, 0.25) | −1.786 | −0.937 | −0.582 | −0.233 | 0.039 | 0.298 | 0.477 |
| (0.45, 0.429, 0.5) | −1.786 | −0.937 | −0.582 | −0.233 | 0.039 | 0.298 | 0.477 |
| (0, 0.214, 0) | −0.318 | 0.040 | 0.064 | 0.444 | 0.490 | 0.684 | 0.901 |
| (0.3, 0.286, 0) | −1.491 | −1.303 | −0.419 | 0.040 | 0.392 | 0.620 | 0.931 |
| (0.3, 0.429, 0) | −1.333 | −1.055 | −0.649 | 0.040 | 0.241 | 0.347 | 0.715 |
| (0.5, 0.429, 0) | −1.865 | −0.922 | −0.556 | −0.210 | −0.040 | 0.270 | 0.612 |
| (0, 0.214, 0.25) | −0.318 | 0.040 | 0.064 | 0.444 | 0.490 | 0.684 | 0.901 |
| (0.3, 0.286, 0.25) | −1.491 | −1.303 | −0.419 | 0.040 | 0.392 | 0.620 | 0.931 |
| (0.3, 0.429, 0.25) | −1.333 | −1.055 | −0.649 | 0.040 | 0.241 | 0.347 | 0.715 |
| (0.5, 0.429, 0.25) | −1.865 | −0.922 | −0.556 | −0.210 | −0.040 | 0.270 | 0.612 |
| (0.5, −0.429, 0.25) | −1.865 | −0.922 | −0.556 | −0.210 | −0.040 | 0.270 | 0.612 |
| (−0.3, −0.429, 0.25) | −1.333 | −1.055 | −0.649 | 0.040 | 0.241 | 0.347 | 0.715 |
| (−0.3, −0.286, 0.25) | −1.491 | −1.303 | −0.419 | 0.040 | 0.392 | 0.620 | 0.931 |
| (0, −0.214, 0.25) | −0.318 | 0.040 | 0.064 | 0.444 | 0.490 | 0.684 | 0.901 |
| (0, 0.214, 0.5) | −0.318 | 0.040 | 0.064 | 0.444 | 0.490 | 0.684 | 0.901 |
| (0.3, 0.286, 0.5) | −1.491 | −1.303 | −0.419 | 0.040 | 0.392 | 0.620 | 0.931 |
| (0.3, 0.429, 0.5) | −1.333 | −1.055 | −0.649 | 0.040 | 0.241 | 0.347 | 0.715 |
| (0.5, 0.429, 0.5) | −1.865 | −0.922 | −0.556 | −0.210 | −0.040 | 0.270 | 0.612 |
| (−0.3, 0.286, 0) | −1.491 | −1.299 | −0.418 | 0.041 | 0.444 | 0.620 | 0.928 |
| (−0.3, 0.286, 0.25) | −1.491 | −1.299 | −0.418 | 0.041 | 0.444 | 0.620 | 0.928 |

For the density VASP printed:

```
       N       E                     dE             d eps       ncg     rms          rms(c)
DAV:   1    -0.211445729713E+03   -0.21145E+03   -0.11135E+01 19248   0.153E+01    0.809E+00
DAV:   2    -0.238444168807E+03   -0.26998E+02   -0.14707E+02 21312   0.508E+01    0.338E+01
DAV:   3    -0.210722606237E+03    0.27722E+02   -0.13244E+02 19790   0.450E+01    0.119E+01
DAV:   4    -0.209754849682E+03    0.96776E+00   -0.75060E+00 20672   0.142E+01    0.459E+00
DAV:   5    -0.209720873906E+03    0.33976E-01   -0.76455E-01 20712   0.457E+00    0.353E+00
DAV:   6    -0.209582595712E+03    0.13828E+00   -0.23367E-01 21664   0.259E+00    0.237E+00
DAV:   7    -0.209529486007E+03    0.53110E-01   -0.24836E-01 22072   0.317E+00    0.902E-01
DAV:   8    -0.209526920417E+03    0.25656E-02   -0.92716E-02 20624   0.144E+00    0.478E-01
DAV:   9    -0.209523475968E+03    0.34444E-02   -0.29456E-02 21888   0.932E-01    0.209E-01
DAV:  10    -0.209523285114E+03    0.19085E-03   -0.42013E-03 22096   0.397E-01    0.130E-01
DAV:  11    -0.209523028304E+03    0.25681E-03   -0.72329E-04 20968   0.226E-01    0.586E-02
DAV:  12    -0.209522910509E+03    0.11779E-03   -0.25732E-04 18136   0.124E-01    0.197E-02
DAV:  13    -0.209522867273E+03    0.43236E-04   -0.70227E-05 13816   0.724E-02    0.149E-02
DAV:  14    -0.209522846128E+03    0.21145E-04   -0.38957E-05 13144   0.640E-02    0.824E-03
DAV:  15    -0.209522839022E+03    0.71059E-05   -0.32196E-05 11896   0.519E-02
   1 F= -.20952284E+03 E0= -.20950861E+03  d E =-.284631E-01
```

### The Fermi surface

Counting the electrons on the fine mesh at 300 K puts the Fermi level −3 meV from VASP's. The sheets are:

| Band | Share of the zone filled | States per eV and cell | Speed (10⁶ m/s) | Width (eV) |
| --- | --- | --- | --- | --- |
| 49 | 0.966 | 1.08 | 0.25 | 1.91 |
| 50 | 0.650 | 0.964 | 0.39 | 1.75 |
| 51 | 0.366 | 1.96 | 0.20 | 0.96 |
| 52 | 0.018 | 0.355 | 0.28 | 1.19 |

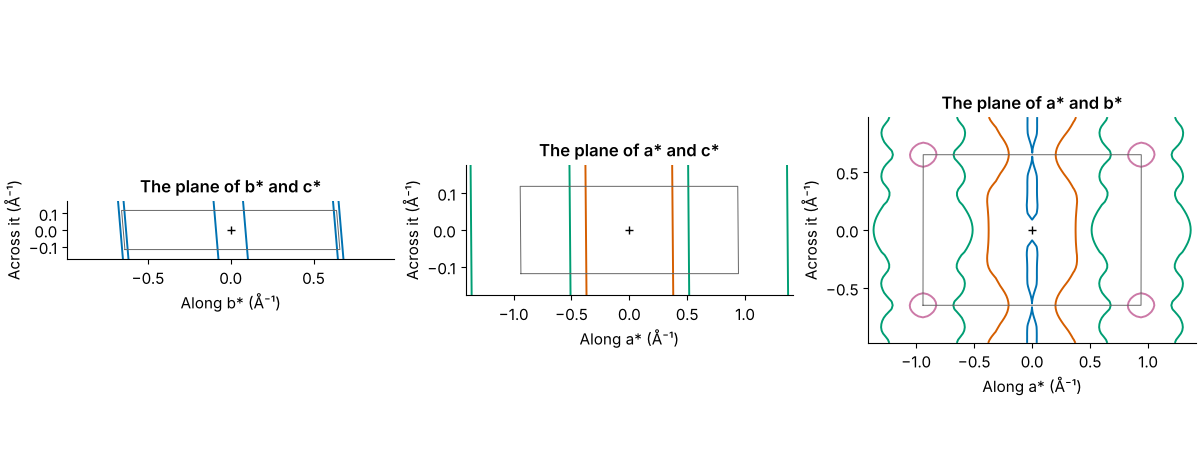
The Fermi surface of Sc2Ti3Si3H30 (S28), cut by three planes through Γ, which the cross marks. The grey outline is one cell of the reciprocal lattice, whose a*, b* and c* lie along the Cartesian directions (1.00, 0.00, −0.03), (0.00, 1.00, −0.08) and (0.00, 0.00, 1.00). A long, thin plane is stretched, so its two axes have different scales. Colours tell the bands apart.

### Conduction

With one time τ between collisions, σ/τ = e² ∑ vv (−∂f/∂E) over a unit volume. At 300 K, in 10¹⁹ S/(m s), it is:

```
    9.768    -0.011     0.004
   -0.011     2.065     0.000
    0.004     0.000     0.000
```

Each principal value gives a plasma energy ħ√(σ/τε₀). With one free path λ instead, σ/λ is the same sum with each term over its speed. In 10¹⁴ S/m² it is:

```
    3.224    -0.002     0.001
   -0.002     0.713     0.000
    0.001     0.000     0.000
```

4 bands cross the Fermi level, with 0.11 states per eV and atom and a root mean square speed of 0.27×10⁶ m/s. The unscreened plasma energies along the principal axes are under 0.01, 1.0 and 2.2 eV. The product of the resistivity and the free path is 76×10⁻¹⁶ Ω m², the inverse of the mean σ/λ, which is for grains side by side.

| T (K) | Fermi level (meV) | States per eV and atom | σ/τ (S/(m s)) | σ/τ on the coarser mesh | S (μV/K) | S on the coarser mesh |
| --- | --- | --- | --- | --- | --- | --- |
| 300 | −3 | 0.115 | 3.94×10¹⁹ | 3.65×10¹⁹ | +17.0 | +18.0 |
| 600 | −7 | 0.117 | 4.00×10¹⁹ | 3.70×10¹⁹ | +16.2 | +22.6 |
| 900 | −14 | 0.122 | 4.03×10¹⁹ | 3.74×10¹⁹ | +16.6 | +26.2 |

### Limits

The crystal conducts over twenty times worse along (0.00, 0.00, 1.00) than across it, so band transport hardly applies that way. A mesh twice as coarse, on the same density, changes the mean σ/τ by 8%, and a Fourier series smooths the places where bands cross. Spin–orbit coupling is left out. The time between collisions wasn't calculated, since that needs the coupling to phonons, so no resistivity is predicted. One time for all carriers often gives a metal's Seebeck coefficient the wrong sign.
